# Simulated properties of AcV9Sn2, polymorph S11

AcV9Sn2 is treated as an alloy, with no charges. A structure search gave the polymorphs and their orderings their names. PET-MAD and PET-OMat are open learned potentials, and are named wherever they're used. These logs supplement a report on the compound, whose other calculations supply the inputs that aren't derived here.

S11, an ordered state, as relaxed in r²SCAN+rVV10 with no U, in fractional coordinates:
R-3m; a 4.361, b 4.361, c 40.026, α 90.0, β 90.0, γ 120.0
Ac 3b 0.667 0.333 0.833
V 6c 0.667 0.333 0.687
V 3a 0.000 0.000 0.000
V 6c 0.333 0.667 0.734
V 6c 0.000 0.000 0.708
V 6c 0.667 0.333 0.922
Sn 6c 0.333 0.667 0.890
Ac has 14 neighbours at 3.40–4.36 Å; V has 7 to 14 neighbours at 2.30–3.57 Å (uncounted ones from 3.04); Sn has 10 neighbours at 2.75–3.40 Å.

A calculation below may use another cell or other axes, or relax the structure again.

## Thermal expansion and heat capacity of polymorph S11

The potential here is PET-OMat (pet-omat-s v1.0.0), an open one that learned PBE and covers these elements. It has no spin–orbit coupling, and no bar covers that. Ac is given a mass of 227.03, and the heat and damage of radioactive decay are left out.

A harmonic crystal doesn't expand. A real one does because its frequencies change with strain, so that straining it can lower the phonons' free energy at the cost of some elastic energy. Two routes are taken. The first expands to first order about the static structure, which gives every direction. The second finds the least of the free energy over several volumes, which also gives the bulk modulus against temperature, but it keeps the static shape of the cell at each volume. Neither includes the change of frequency that the phonons' own amplitudes bring.

### Polymorph S11

The structure (R-3m, 12 atoms) was taken from DFT and relaxed again in PET-OMat, since phonons need a structure at rest in the forces that are used. Its volume went from 18.311 to 18.264 Å³ per atom, a change of −0.3%, and the furthest that an atom moved within the cell was 0.083 Å. The conventional cell is then a = 4.377, b = 4.375 and c = 39.657 Å, with α = 90.0°, β = 90.0° and γ = 120.0°.

The force constants come from moving each of the 12 atoms of the primitive cell by ±0.02 Å along three axes, in a supercell of 276 atoms whose shortest repeat is 18.3 Å. On a mesh of 16×18×4 wave vectors, which avoids Γ, the frequencies reach 9.38 THz and average 5.31 THz. The lowest is 0.26 THz, so none is imaginary.

The mesh's modes are spread as follows, per atom of the crystal. Each mode is divided among the elements by their shares of its kinetic energy.

| Frequency (THz) | All | V | Sn | Ac |
| --- | --- | --- | --- | --- |
| 0.00 to 0.31 | 0.0004 | 0.0002 | 0.0001 | 0.0001 |
| 0.31 to 0.63 | 0.0027 | 0.0013 | 0.0007 | 0.0007 |
| 0.63 to 0.94 | 0.0097 | 0.0041 | 0.0025 | 0.0030 |
| 0.94 to 1.25 | 0.0182 | 0.0064 | 0.0047 | 0.0071 |
| 1.25 to 1.56 | 0.0401 | 0.0093 | 0.0100 | 0.0208 |
| 1.56 to 1.88 | 0.0861 | 0.0134 | 0.0204 | 0.0523 |
| 1.88 to 2.19 | 0.1047 | 0.0174 | 0.0262 | 0.0611 |
| 2.19 to 2.50 | 0.0868 | 0.0271 | 0.0282 | 0.0315 |
| 2.50 to 2.81 | 0.1062 | 0.0441 | 0.0500 | 0.0121 |
| 2.81 to 3.13 | 0.1457 | 0.0427 | 0.0733 | 0.0297 |
| 3.13 to 3.44 | 0.0642 | 0.0192 | 0.0370 | 0.0081 |
| 3.44 to 3.75 | 0.1133 | 0.0393 | 0.0628 | 0.0112 |
| 3.75 to 4.06 | 0.0612 | 0.0347 | 0.0219 | 0.0046 |
| 4.06 to 4.38 | 0.1455 | 0.0915 | 0.0510 | 0.0031 |
| 4.38 to 4.69 | 0.2095 | 0.1640 | 0.0428 | 0.0027 |
| 4.69 to 5.00 | 0.1309 | 0.1197 | 0.0101 | 0.0011 |
| 5.00 to 5.31 | 0.1341 | 0.1245 | 0.0094 | 0.0003 |
| 5.31 to 5.63 | 0.1095 | 0.1040 | 0.0053 | 0.0002 |
| 5.63 to 5.94 | 0.1348 | 0.1297 | 0.0051 | 0.0001 |
| 5.94 to 6.25 | 0.1985 | 0.1937 | 0.0047 | 0.0001 |
| 6.25 to 6.56 | 0.1063 | 0.1044 | 0.0019 | 0.0000 |
| 6.56 to 6.88 | 0.1580 | 0.1543 | 0.0036 | 0.0000 |
| 6.88 to 7.19 | 0.2530 | 0.2439 | 0.0091 | 0.0000 |
| 7.19 to 7.50 | 0.1477 | 0.1412 | 0.0065 | 0.0000 |
| 7.50 to 7.81 | 0.1039 | 0.0971 | 0.0067 | 0.0000 |
| 7.81 to 8.13 | 0.1448 | 0.1399 | 0.0049 | 0.0000 |
| 8.13 to 8.44 | 0.0172 | 0.0172 | 0.0000 | 0.0000 |
| 8.75 to 9.06 | 0.0370 | 0.0369 | 0.0001 | 0.0000 |
| 9.06 to 9.38 | 0.1296 | 0.1288 | 0.0008 | 0.0001 |

#### Heat capacity and entropy

With x = hν/kT, a mode adds k·x²eˣ/(eˣ − 1)² to the heat capacity, k[x/(eˣ − 1) − ln(1 − e⁻ˣ)] to the entropy, and hν/2 + kT ln(1 − e⁻ˣ) to the free energy. These are averaged over the mesh, and given per atom. The mean square frequency is 32.48 THz², which corresponds to a Debye temperature of (h/k)·√(5⟨ν²⟩/3) = 353 K.

| T (K) | Free energy (meV) | Energy (meV) | Entropy (k) | Cv (k) | Cv (J/(g K)) |
| --- | --- | --- | --- | --- | --- |
| 0 | 32.92 | 32.92 | 0.0000 | 0.0000 | 0.0000 |
| 30 | 32.84 | 33.13 | 0.1122 | 0.2866 | 0.0310 |
| 40 | 32.70 | 33.47 | 0.2242 | 0.5080 | 0.0549 |
| 50 | 32.45 | 34.02 | 0.3636 | 0.7527 | 0.0814 |
| 75 | 31.23 | 36.29 | 0.7839 | 1.3448 | 0.1454 |
| 100 | 29.05 | 39.71 | 1.2369 | 1.8008 | 0.1947 |
| 125 | 25.91 | 43.95 | 1.6749 | 2.1169 | 0.2288 |
| 150 | 21.86 | 48.76 | 2.0812 | 2.3327 | 0.2522 |
| 200 | 11.31 | 59.42 | 2.7915 | 2.5889 | 0.2799 |
| 250 | −2.03 | 70.90 | 3.3853 | 2.7249 | 0.2946 |
| 300 | −17.73 | 82.82 | 3.8897 | 2.8041 | 0.3031 |
| 350 | −35.45 | 95.02 | 4.3260 | 2.8539 | 0.3085 |
| 400 | −54.94 | 107.39 | 4.7093 | 2.8870 | 0.3121 |
| 450 | −75.98 | 119.88 | 5.0508 | 2.9101 | 0.3146 |
| 500 | −98.41 | 132.46 | 5.3583 | 2.9268 | 0.3164 |
| 600 | −146.96 | 157.78 | 5.8940 | 2.9488 | 0.3188 |
| 700 | −199.76 | 183.26 | 6.3497 | 2.9623 | 0.3202 |
| 800 | −256.23 | 208.83 | 6.7459 | 2.9710 | 0.3212 |
| 900 | −315.90 | 234.45 | 7.0962 | 2.9771 | 0.3218 |
| 1000 | −378.42 | 260.13 | 7.4101 | 2.9814 | 0.3223 |

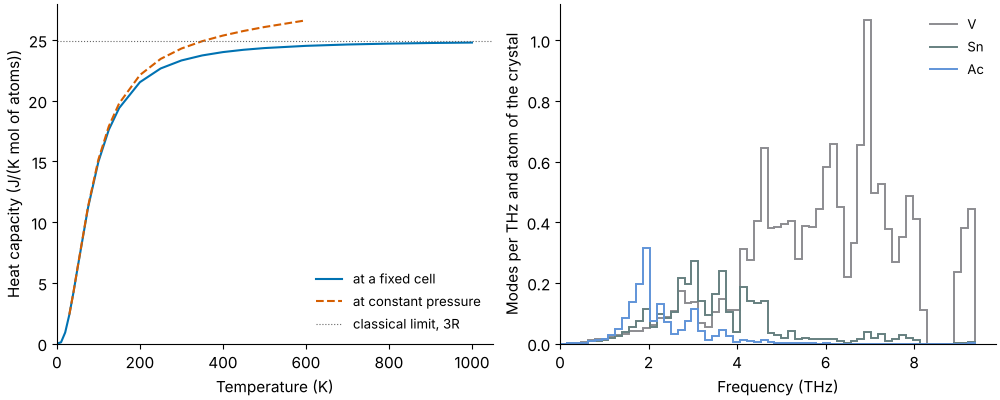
The lattice's heat capacity in S11 (left), and the density of the phonons from which it comes, divided among the elements by their shares of each mode's kinetic energy (right). The curve at constant pressure ends before the strain from warming passes 1.7% in the mean or 3% in one direction.

#### Stiffness

The cell was strained by ±0.6% in each of the six Voigt directions, with shears as engineering strains, and its atoms were relaxed each time. x, y and z are the Cartesian axes in which the conventional cell's unit vectors are a = (1.000, 0.000, 0.000), b = (−0.500, 0.866, 0.000), c = (0.000, 0.000, 1.000). Stresses are in GPa, and positive in tension.

| Strain | xx | yy | zz | yz | xz | xy | Energy (meV/atom) | Largest shift (Å) |
| --- | --- | --- | --- | --- | --- | --- | --- | --- |
| +xx | 0.913 | 0.460 | 0.392 | 0.052 | 0.001 | 0.000 | 0.313 | 0.008 |
| −xx | −0.930 | −0.489 | −0.434 | −0.058 | −0.001 | −0.001 | 0.317 | 0.007 |
| +yy | 0.470 | 0.904 | 0.393 | −0.051 | 0.000 | −0.001 | 0.311 | 0.008 |
| −yy | −0.478 | −0.942 | −0.436 | 0.060 | 0.000 | 0.001 | 0.320 | 0.007 |
| +zz | 0.400 | 0.401 | 0.728 | −0.001 | −0.001 | 0.000 | 0.252 | 0.011 |
| −zz | −0.428 | −0.429 | −0.816 | 0.000 | 0.001 | 0.000 | 0.274 | 0.011 |
| +yz | 0.052 | −0.059 | −0.010 | 0.274 | 0.000 | 0.000 | 0.093 | 0.005 |
| −yz | −0.058 | 0.052 | −0.011 | −0.273 | 0.000 | 0.000 | 0.093 | 0.005 |
| +xz | −0.002 | −0.003 | −0.011 | −0.001 | 0.273 | 0.055 | 0.093 | 0.005 |
| −xz | −0.004 | −0.003 | −0.009 | −0.001 | −0.273 | −0.055 | 0.093 | 0.005 |
| +xy | −0.006 | 0.003 | −0.007 | −0.001 | 0.055 | 0.218 | 0.074 | 0.004 |
| −xy | −0.007 | 0.005 | −0.008 | −0.001 | −0.055 | −0.218 | 0.074 | 0.004 |

Each column of the stiffness is the difference between two such stresses over 0.012. So C₁₁ = (0.913 − (−0.930))/0.012 = 153.6 GPa. Making the matrix symmetric and giving it the relaxed structure's symmetry changes no entry by more than 0.1 GPa.

| C (GPa) | xx | yy | zz | yz | xz | xy |
| --- | --- | --- | --- | --- | --- | --- |
| xx | 153.6 | 79.0 | 68.9 | 9.1 | 0.2 | 0.1 |
| yy | 79.0 | 153.8 | 69.1 | −9.3 | 0.0 | −0.2 |
| zz | 68.9 | 69.1 | 128.7 | 0.0 | −0.2 | 0.0 |
| yz | 9.1 | −9.3 | 0.0 | 45.6 | 0.0 | 0.0 |
| xz | 0.2 | 0.0 | −0.2 | 0.0 | 45.5 | 9.2 |
| xy | 0.1 | −0.2 | 0.0 | 0.0 | 9.2 | 36.4 |

Its least eigenvalue is 30.7 GPa, so it resists every strain. Its inverse is the compliance S, and one over the sum of S's upper left nine entries is the static bulk modulus under even pressure, 95.4 GPa.

#### Grüneisen parameters

The force constants were calculated again in each of the twelve strained cells. A mode with eigenvector e and angular frequency ω then has γᵢ = −⟨e|∂D/∂εᵢ|e⟩/(2ω²) = −∂ln ω/∂εᵢ, where D is the dynamical matrix, and its volume parameter is the mean of γ along x, y and z. The optical modes at Γ are these. Modes within 0.005 THz share their mean.

| Mode | THz | Mostly | γ xx | γ yy | γ zz | γ volume |
| --- | --- | --- | --- | --- | --- | --- |
| 4 | 1.71 | Ac 65% | 1.72 | 1.75 | 4.88 | 2.78 |
| 5 | 1.71 | Ac 65% | 1.72 | 1.75 | 4.88 | 2.78 |
| 6 | 1.91 | Sn 53% | 1.39 | 1.42 | 4.29 | 2.37 |
| 7 | 1.91 | Sn 53% | 1.39 | 1.42 | 4.29 | 2.37 |
| 8 | 2.56 | Ac 69% | 2.38 | 2.52 | 5.11 | 3.34 |
| 9 | 3.08 | Sn 52% | 1.54 | 1.47 | 3.72 | 2.24 |
| 10 | 3.08 | Sn 52% | 1.54 | 1.47 | 3.72 | 2.24 |
| 11 | 3.34 | Sn 59% | 1.27 | 1.24 | 5.36 | 2.63 |
| 12 | 4.14 | V 62% | 1.86 | 1.81 | 2.23 | 1.97 |
| 13 | 4.15 | V 62% | 1.86 | 1.81 | 2.23 | 1.97 |
| 14 | 4.56 | Sn 52% | 1.75 | 1.73 | 2.86 | 2.12 |
| 15 | 4.76 | V 89% | 1.24 | 1.24 | 3.04 | 1.84 |
| 16 | 5.11 | V 96% | 1.28 | 1.17 | 2.32 | 1.59 |
| 17 | 5.19 | V 84% | 1.47 | 1.39 | 2.28 | 1.71 |
| 18 | 5.23 | V 79% | 1.56 | 1.74 | 1.82 | 1.71 |
| 19 | 5.24 | V 79% | 1.71 | 1.60 | 1.80 | 1.70 |
| 20 | 5.86 | V 92% | 1.81 | 1.45 | 1.45 | 1.57 |
| 21 | 5.88 | V 92% | 1.43 | 1.82 | 1.44 | 1.56 |
| 22 | 6.28 | V 99% | 1.25 | 0.99 | 1.64 | 1.29 |
| 23 | 6.30 | V 100% | 1.01 | 1.23 | 1.63 | 1.29 |
| 24 | 6.34 | V 91% | 0.33 | 0.41 | 2.15 | 0.96 |
| 25 | 6.91 | V 90% | −0.03 | −0.08 | 2.88 | 0.92 |
| 26 | 6.93 | V 99% | 1.65 | 1.75 | 1.48 | 1.62 |
| 27 | 6.94 | V 99% | 1.76 | 1.85 | 1.46 | 1.69 |
| 28 | 6.95 | V 99% | 1.74 | 1.69 | 1.46 | 1.63 |
| 29 | 6.96 | V 99% | 1.86 | 1.80 | 1.48 | 1.71 |
| 30 | 7.34 | V 100% | 0.96 | 0.92 | 1.61 | 1.16 |
| 31 | 7.36 | V 100% | 0.91 | 1.01 | 1.62 | 1.18 |
| 32 | 7.59 | V 86% | −0.26 | −0.28 | 2.16 | 0.54 |
| 33 | 8.27 | V 100% | 0.60 | 0.54 | 1.43 | 0.86 |
| 34 | 8.28 | V 100% | 0.55 | 0.61 | 1.44 | 0.87 |
| 35 | 8.92 | V 100% | 0.06 | 0.06 | 2.25 | 0.79 |
| 36 | 9.39 | V 98% | 0.21 | 0.20 | 2.00 | 0.81 |

Over the whole mesh, with the branches numbered by frequency at each wave vector:

| Branch | Range (THz) | Mean γ | Its standard deviation | Heat capacity at 300 K (k) | Mostly |
| --- | --- | --- | --- | --- | --- |
| 1 | 0.26 to 1.98 | 3.59 | 0.66 | 0.995 | Ac 62% |
| 2 | 0.28 to 2.08 | 2.70 | 0.44 | 0.993 | Ac 64% |
| 3 | 0.52 to 2.46 | 3.46 | 0.98 | 0.991 | Ac 58% |
| 4 | 1.16 to 2.85 | 1.55 | 0.54 | 0.988 | Sn 46% |
| 5 | 1.24 to 3.08 | 2.02 | 0.60 | 0.986 | Sn 44% |
| 6 | 1.94 to 3.11 | 2.39 | 0.29 | 0.983 | Sn 42% |
| 7 | 2.04 to 3.17 | 2.39 | 0.32 | 0.982 | Sn 39% |
| 8 | 2.26 to 3.79 | 2.54 | 0.22 | 0.976 | Sn 63% |
| 9 | 2.78 to 3.83 | 2.37 | 0.40 | 0.974 | Sn 49% |
| 10 | 3.01 to 4.12 | 1.93 | 0.54 | 0.972 | V 53% |
| 11 | 3.41 to 4.42 | 1.94 | 0.22 | 0.964 | V 58% |
| 12 | 4.09 to 4.49 | 1.89 | 0.31 | 0.961 | V 66% |
| 13 | 4.15 to 4.57 | 1.68 | 0.30 | 0.960 | V 75% |
| 14 | 4.51 to 4.85 | 1.62 | 0.35 | 0.956 | V 80% |
| 15 | 4.61 to 4.88 | 1.58 | 0.17 | 0.954 | V 87% |
| 16 | 4.66 to 5.10 | 1.20 | 0.24 | 0.950 | V 93% |
| 17 | 4.92 to 5.34 | 1.25 | 0.28 | 0.946 | V 93% |
| 18 | 5.15 to 5.55 | 1.24 | 0.24 | 0.942 | V 92% |
| 19 | 5.28 to 5.67 | 1.14 | 0.23 | 0.937 | V 95% |
| 20 | 5.57 to 5.97 | 1.09 | 0.23 | 0.932 | V 96% |
| 21 | 5.65 to 6.06 | 1.10 | 0.19 | 0.928 | V 97% |
| 22 | 5.81 to 6.27 | 1.00 | 0.11 | 0.925 | V 98% |
| 23 | 6.12 to 6.38 | 1.01 | 0.13 | 0.922 | V 98% |
| 24 | 6.20 to 6.56 | 0.92 | 0.11 | 0.918 | V 98% |
| 25 | 6.50 to 6.87 | 1.29 | 0.15 | 0.910 | V 97% |
| 26 | 6.68 to 6.93 | 1.28 | 0.19 | 0.906 | V 98% |
| 27 | 6.84 to 7.00 | 1.51 | 0.20 | 0.904 | V 97% |
| 28 | 6.91 to 7.04 | 1.43 | 0.18 | 0.902 | V 97% |
| 29 | 6.99 to 7.26 | 1.40 | 0.12 | 0.899 | V 96% |
| 30 | 7.11 to 7.35 | 1.29 | 0.12 | 0.895 | V 94% |
| 31 | 7.31 to 7.60 | 1.27 | 0.07 | 0.890 | V 97% |
| 32 | 7.54 to 7.81 | 1.00 | 0.17 | 0.883 | V 92% |
| 33 | 7.78 to 8.26 | 1.00 | 0.06 | 0.876 | V 97% |
| 34 | 7.95 to 8.28 | 0.97 | 0.05 | 0.873 | V 97% |
| 35 | 8.93 to 9.16 | 0.82 | 0.03 | 0.842 | V 100% |
| 36 | 9.16 to 9.38 | 0.83 | 0.03 | 0.835 | V 99% |

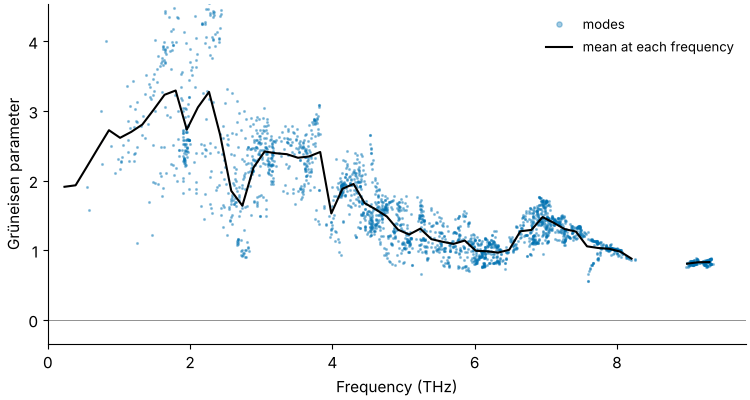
The volume Grüneisen parameters of 2,500 modes of S11 picked at random from the mesh, of which 1 lie outside the plot. A positive one softens as the crystal swells. Modes with a negative one hold 0.0% of the heat capacity at 300 K.

#### Expansion to first order

Warming at a fixed cell builds up a thermal pressure, positive in compression, whose slope with temperature is Σ c·γᵢ/V over the modes, where c is a mode's heat capacity. Letting the cell yield turns that into α = S·Σ c·γ/V. At 300 K, Cv = 2.8041 k per atom and V = 18.264 Å³ per atom, so Cv/V = 2.1198 MPa/K.

| Direction | γ, weighted by heat capacity | Thermal pressure's slope (MPa/K) | α (10⁻⁶/K) |
| --- | --- | --- | --- |
| xx | 1.059 | 2.246 | −5.24 |
| yy | 0.979 | 2.076 | −8.28 |
| zz | 2.844 | 6.028 | 54.11 |
| yz | −0.043 | −0.091 | −2.64 |
| xz | −0.001 | −0.001 | 0.09 |
| xy | 0.010 | 0.020 | 0.43 |

The first three add up to a volume coefficient of 40.6×10⁻⁶/K, and the shears are engineering strains. The tensor's principal values are −8.3, −5.2, 54.1×10⁻⁶/K. Zero-point motion alone swells the static cell by 0.46% in volume. The heat capacity at constant pressure adds T·V·α·C·α, which is 0.1181 k per atom at 300 K.

| T (K) | γ = αBV/Cv | α along a (10⁻⁶/K) | along b | along c | α volume | Volume over the static one (%) | Cp (J/(K mol of atoms)) |
| --- | --- | --- | --- | --- | --- | --- | --- |
| 30 | 3.097 | −2.15 | −3.25 | 12.66 | 7.03 | 0.465 | 2.388 |
| 40 | 2.806 | −3.04 | −4.55 | 19.20 | 11.29 | 0.474 | 4.239 |
| 50 | 2.567 | −3.62 | −5.42 | 24.72 | 15.31 | 0.488 | 6.289 |
| 75 | 2.210 | −4.34 | −6.50 | 34.85 | 23.55 | 0.537 | 11.278 |
| 100 | 2.045 | −4.66 | −6.96 | 41.30 | 29.18 | 0.603 | 15.157 |
| 125 | 1.961 | −4.84 | −7.21 | 45.47 | 32.89 | 0.681 | 17.884 |
| 150 | 1.913 | −4.96 | −7.37 | 48.23 | 35.35 | 0.767 | 19.780 |
| 200 | 1.863 | −5.11 | −7.55 | 51.45 | 38.22 | 0.951 | 22.114 |
| 250 | 1.840 | −5.19 | −7.65 | 53.13 | 39.72 | 1.147 | 23.443 |
| 300 | 1.827 | −5.24 | −7.71 | 54.11 | 40.59 | 1.348 | 24.296 |
| 350 | 1.819 | −5.27 | −7.75 | 54.73 | 41.13 | 1.552 | 24.901 |
| 400 | 1.814 | −5.29 | −7.77 | 55.13 | 41.49 | 1.759 | 25.365 |
| 450 | 1.810 | −5.31 | −7.79 | 55.42 | 41.74 | 1.967 | 25.744 |
| 500 | 1.808 | −5.32 | −7.80 | 55.62 | 41.92 | 2.176 | 26.068 |
| 600 | 1.805 | −5.33 | −7.82 | 55.89 | 42.16 | 2.596 | 26.619 |

Under 30 K the mesh is too coarse for the few modes that count. By 700 K the strain from warming has passed 1.7% in the mean or 3% in one direction, and a theory of first order gives no value.

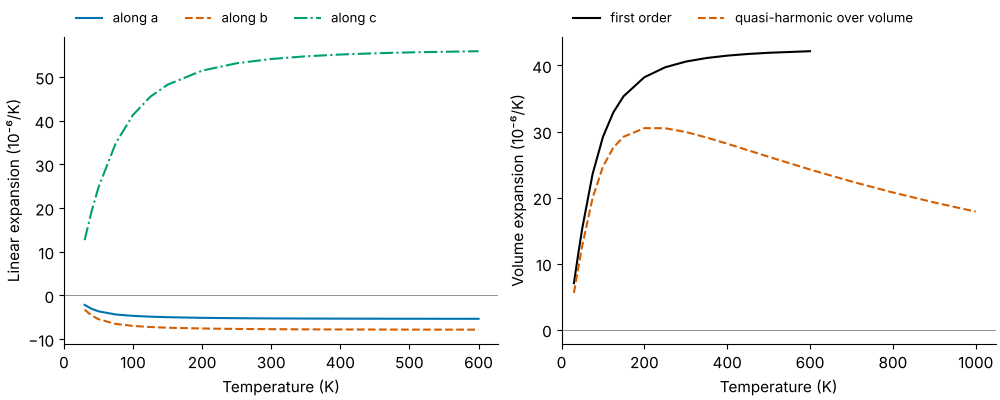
The coefficients of thermal expansion of S11, along the conventional cell's axes to first order (left) and of its volume (right). The first-order curves end before the strain from warming passes 1.7% in the mean or 3% in one direction. The quasi-harmonic curve ends where its least free energy leaves the volumes in the fit, or at 1,000 K.

#### The quasi-harmonic approximation over volume

At each of these volumes the cell's shape and the atoms were relaxed in the static potential, and the phonons were calculated again. Energies are in meV per atom, the static one being measured from the static minimum.

| Change (%) | Volume (Å³/atom) | Static energy | Static pressure (GPa) | Lowest mode (THz) | Mean (THz) | Phonons' free energy at 0 K | 300 K | 600 K | 900 K | In the fit |
| --- | --- | --- | --- | --- | --- | --- | --- | --- | --- | --- |
| −3.5 | 17.624 | 7.37 | 3.833 | 0.25 | 5.563 | 34.51 | −13.64 | −139.14 | −304.27 | no |
| −2.0 | 17.898 | 2.32 | 2.092 | 0.26 | 5.460 | 33.87 | −15.18 | −142.06 | −308.61 | no |
| −1.0 | 18.081 | 0.56 | 1.003 | 0.26 | 5.391 | 33.44 | −16.22 | −144.05 | −311.55 | yes |
| 0.0 | 18.264 | 0.00 | 0.000 | 0.26 | 5.307 | 32.92 | −17.73 | −146.96 | −315.90 | yes |
| 1.0 | 18.446 | 0.52 | −0.908 | 0.25 | 5.228 | 32.43 | −19.15 | −149.68 | −319.95 | yes |
| 2.0 | 18.629 | 2.05 | −1.766 | 0.25 | 5.165 | 32.04 | −20.17 | −151.64 | −322.86 | yes |
| 3.5 | 18.903 | 6.12 | −2.970 | 0.25 | 5.077 | 31.50 | −21.61 | −154.40 | −326.96 | yes |
| 5.0 | 19.177 | 12.15 | −4.067 | 0.25 | 4.985 | 30.93 | −23.41 | −157.89 | −332.17 | no |
| 7.0 | 19.542 | 22.98 | −5.413 | 0.25 | 4.882 | 30.28 | −25.41 | −161.75 | −337.92 | no |
| 9.5 | 19.999 | 40.55 | −6.880 | 0.24 | 4.760 | 29.53 | −27.91 | −166.60 | −345.16 | no |

Modes that are imaginary or under 0.1 THz are left out of the sums, and take their entropy with them. So the fit uses the longest run of volumes round the static one in which a real lowest mode keeps a third of its frequency, the share that is left out changes by under 0.05%, the cell relaxed, and the results lie on smooth curves.

The static energy is fitted by a third-order Birch–Murnaghan curve, which gives the calculated pressures within 0.03 GPa, and the phonons' free energy by a parabola, which misses it at 300 K by at most 0.065 meV per atom. Their sum F is least at the equilibrium volume. There B = V·∂²F/∂V², α = (∂s/∂V)/B with s the entropy, and Cp = Cv + T·V·B·α².

| T (K) | Volume (Å³/atom) | B (GPa) | α volume (10⁻⁶/K) | The same to first order | Cp (J/(K mol of atoms)) |
| --- | --- | --- | --- | --- | --- |
| 0 | 18.3465 | 96.9 | 0.0 | 0.0 | 0.000 |
| 50 | 18.3508 | 97.4 | 12.7 | 15.3 | 6.359 |
| 75 | 18.3584 | 98.0 | 19.9 | 23.5 | 11.322 |
| 100 | 18.3687 | 98.7 | 24.7 | 29.2 | 15.146 |
| 125 | 18.3808 | 99.5 | 27.6 | 32.9 | 17.803 |
| 150 | 18.3939 | 100.3 | 29.2 | 35.4 | 19.625 |
| 200 | 18.4215 | 102.0 | 30.5 | 38.2 | 21.806 |
| 250 | 18.4496 | 103.8 | 30.5 | 39.7 | 22.981 |
| 300 | 18.4775 | 105.7 | 29.9 | 40.6 | 23.678 |
| 350 | 18.5049 | 107.7 | 29.1 | 41.1 | 24.124 |
| 400 | 18.5314 | 109.7 | 28.2 | 41.5 | 24.426 |
| 450 | 18.5571 | 111.7 | 27.2 | 41.7 | 24.640 |
| 500 | 18.5819 | 113.8 | 26.2 | 41.9 | 24.797 |
| 600 | 18.6288 | 118.1 | 24.2 | 42.2 | 25.006 |
| 700 | 18.6723 | 122.5 | 22.4 | none | 25.132 |
| 800 | 18.7126 | 127.0 | 20.8 | none | 25.211 |
| 900 | 18.7500 | 131.7 | 19.3 | none | 25.261 |
| 1000 | 18.7849 | 136.4 | 17.9 | none | 25.292 |

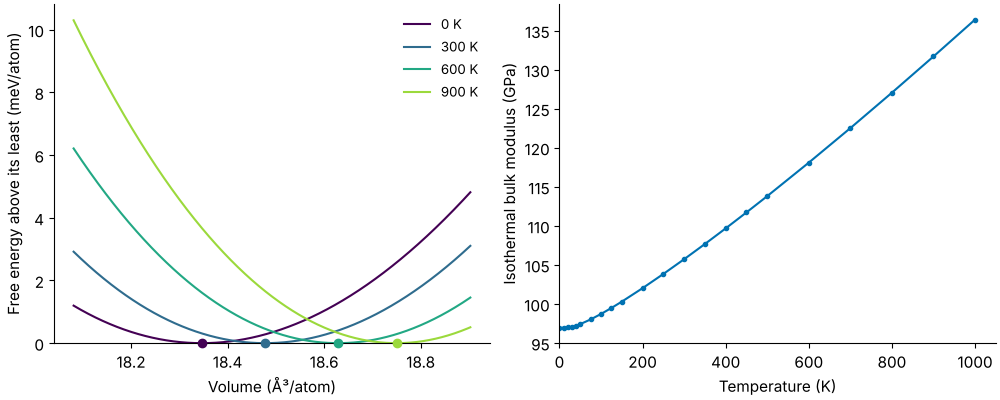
The fitted quasi-harmonic free energy of S11 against volume, each curve measured from its own lowest value, with a dot on each minimum that lies inside the range (left). The bulk modulus is the curvature at the minimum (right).

#### Error bars

The first-order calculation was repeated with a supercell of 144 atoms, a mesh of 12×12×4 and strains of ±1.0%. Its lowest mode is 0.31 THz. At 300 K the two runs give the following.

| Run | α along a (10⁻⁶/K) | along b | along c | α volume | γ = αBV/Cv | Static B (GPa) | Cp (J/(K mol of atoms)) | Entropy (J/(K mol of atoms)) |
| --- | --- | --- | --- | --- | --- | --- | --- | --- |
| Main | −5.24 | −7.71 | 54.11 | 40.59 | 1.83 | 95.41 | 24.30 | 32.34 |
| Repeated | −2.38 | −6.65 | 47.43 | 37.11 | 1.68 | 95.68 | 24.09 | 32.34 |

The fit over volume was repeated without an outer volume.

| Fit | B (GPa) | α volume (10⁻⁶/K) |
| --- | --- | --- |
| All volumes | 105.72 | 29.93 |
| Without the smallest | 104.38 | 30.16 |
| Without the largest | 109.88 | 27.82 |

| Value | Source | Arithmetic | Change |
| --- | --- | --- | --- |
| Volume expansion, first order (10⁻⁶/K) | supercell, mesh and strain | 37.11 − 40.59 | −3.48 |
| Volume expansion, first order (10⁻⁶/K) | the two theories | 29.93 − 40.59 | −10.66 |
| Volume expansion, quasi-harmonic over volume (10⁻⁶/K) | the two theories | 40.59 − 29.93 | 10.66 |
| Volume expansion, quasi-harmonic over volume (10⁻⁶/K) | the fit's range | 27.82 − 29.93 | −2.11 |
| Grüneisen parameter, αBV/Cv | supercell, mesh and strain | 1.68 − 1.83 | −0.15 |
| Grüneisen parameter, αBV/Cv | the two theories | −10.66 × 0.0450, which is BV/Cv in 10⁶ K | −0.48 |
| Cp (J/(K mol of atoms)) | supercell, mesh and strain | 24.09 − 24.30 | −0.21 |
| Cp (J/(K mol of atoms)) | the expansion's bar | 2 × 11.21/67.69 × 0.98, which is Cp − Cv; 67.69 is the sum of the principal expansions without their signs | 0.32 |
| Vibrational entropy (J/(K mol of atoms)) | supercell, mesh and strain | 32.34 − 32.34 | 0.00 |
| Static bulk modulus (GPa) | supercell, mesh and strain | 95.68 − 95.41 | 0.27 |
| Bulk modulus, quasi-harmonic over volume (GPa) | the fit's range | 109.88 − 105.72 | 4.16 |

A value's bar is the root of the sum of the squares of its changes, and at least one in the last place that is printed.

### The polymorph's values

| At 300 K | Value | Error bar | The bar covers |
| --- | --- | --- | --- |
| Volume expansion, first order (10⁻⁶/K) | 40.6 | ±11.2 | supercell, mesh and strain; the two theories |
| Volume expansion, quasi-harmonic over volume (10⁻⁶/K) | 29.9 | ±10.9 | the two theories; the fit's range |
| Grüneisen parameter, αBV/Cv | 1.83 | ±0.50 | supercell, mesh and strain; the two theories |
| Cp (J/(K mol of atoms)) | 24.30 | ±0.38 | supercell, mesh and strain; the expansion's bar |
| Vibrational entropy (J/(K mol of atoms)) | 32.34 | ±0.01 | supercell, mesh and strain |
| Static bulk modulus (GPa) | 95.4 | ±0.3 | supercell, mesh and strain |
| Bulk modulus, quasi-harmonic over volume (GPa) | 105.7 | ±4.2 | the fit's range |
| Cp (J/(g K)) | 0.316 | ±0.005 | supercell, mesh and strain; the expansion's bar |
| Debye temperature of the hot limit, from the mean square frequency (K) | 353 | not calculated | nothing |

The linear expansion of S11 at 300 K, to first order and in 10⁻⁶/K, is:

| Run | Along a | Along b | Along c | Least principal value | Middle | Greatest |
| --- | --- | --- | --- | --- | --- | --- |
| Main | −5.2 | −7.7 | 54.1 | −8.3 | −5.2 | 54.1 |
| Repeated with other settings | −2.4 | −6.7 | 47.4 | −8.0 | −2.4 | 47.5 |

No bar covers anharmonicity beyond the quasi-harmonic level or the functional's error. As relaxed in the potential, S11 has only the symmetry P1 within the tolerance used, so tensors' entries that DFT's R-3m forbids, and small differences between its equal sites, shouldn't be trusted. This potential isn't exactly invariant under rotation, so that need not be a real distortion. The potential has no spins, so magnetic order, its heat capacity and its coupling to the lattice are left out. Values above room temperature assume that the phase survives. The electrons' heat capacity is left out.

The quasi-harmonic bulk modulus rises on warming here, which is suspect. The scan over volume keeps the shape of least static energy at each volume, and not that of least free energy. In another structure, where that was tested by freeing all six strains, it had left the expansion above 300 K too low. So the quasi-harmonic values are rough, most of all when hot.

## Thermal conductivity of the lattice of polymorph S11

The potential here is PET-OMat (pet-omat-s v1.0.0), an open one that learned PBE and covers these elements. It has no spin–orbit coupling, and no bar covers that. Ac is given a mass of 227.03, and the heat and damage of radioactive decay are left out.

Phonons carry heat in two ways. Each mode travels as a particle until it is scattered, which gives κ = Σ c·v·v·τ/V from its heat capacity c, group velocity v and lifetime τ. Where branches lie closer together than their widths, heat also passes between them like a wave. That second part, the coherence, comes from the terms of the Green–Kubo formula that join two different branches at one wave vector, each weighted by a Lorentzian of their difference in frequency with the sum of their widths. It is negligible in simple crystals, but its share grows with temperature, and it can dominate in large or soft cells. Both need the modes' widths, and so the cubic part of the energy.

### Polymorph S11

The structure (12 atoms in the primitive cell) is at rest in the potential, and its harmonic constants come from a supercell of 276 atoms.

#### How anharmonic it is

Six supercells were drawn at each temperature from the harmonic phonons' own distribution of displacements, with zero-point motion and without modes under 0.3 THz. The measure is the rms of the force that the harmonic constants miss, over the rms of the whole force. Perturbation theory is taken here to be rough where that passes 0.4.

| T (K) | All atoms | V | Sn | Ac |
| --- | --- | --- | --- | --- |
| 100 | 0.110 | 0.103 | 0.148 | 0.116 |
| 300 | 0.169 | 0.156 | 0.219 | 0.201 |
| 600 | 0.241 | 0.222 | 0.314 | 0.259 |

#### Third-order force constants

Each atom of the primitive cell was moved by ±0.03 Å along each axis, together with each atom within 5.45 Å of it, in a supercell of 108 atoms. That took 19,656 supercells. From the force F on a third atom, Φ = −[F(+,+) − F(+,−) − F(−,+) + F(−,−)]/(4h²), where h is the step. The constants were kept for the 14,958 ordered sets of three atoms, the first in the primitive cell, that all lie within that range of one another. They should not depend on the order of the three, and averaging over the orders changed them by 3.50%. They should also sum to zero over any one atom, since moving the whole crystal costs nothing. The cut-off breaks that rule slightly, and restoring it changed them by 4.08%.

#### Widths

A mode decays into two others, or merges with one, at a rate given by the golden rule, and its width is that rate over 2π. The sum runs over a mesh of 676 wave vectors, of which 339 are distinct, with tetrahedra for the conservation of energy. Natural isotopes add a width that doesn't depend on temperature. Widths here are full widths in THz, and a lifetime is τ = 1/(2π × width). These are the optical modes at Γ. The rule fails for a mode that is wider than its frequency, and overstates the isotopes' width in a flat branch.

| Mode | THz | Width at 100 K | 300 K | 600 K | From isotopes | Lifetime at 300 K (ps) |
| --- | --- | --- | --- | --- | --- | --- |
| 4 | 1.71 | 0.0048 | 0.0189 | 0.0389 | 0.0000 | 8.41 |
| 5 | 1.71 | 0.0049 | 0.0189 | 0.0388 | 0.0000 | 8.43 |
| 6 | 1.91 | 0.0058 | 0.0233 | 0.0480 | 0.0003 | 6.75 |
| 7 | 1.91 | 0.0059 | 0.0233 | 0.0480 | 0.0003 | 6.74 |
| 8 | 2.56 | 0.0079 | 0.0280 | 0.0572 | 0.0000 | 5.68 |
| 9 | 3.08 | 0.0120 | 0.0469 | 0.0966 | 0.0023 | 3.23 |
| 10 | 3.08 | 0.0119 | 0.0464 | 0.0956 | 0.0025 | 3.25 |
| 11 | 3.34 | 0.0142 | 0.0463 | 0.0936 | 0.0003 | 3.41 |
| 12 | 4.14 | 0.0092 | 0.0314 | 0.0638 | 0.0013 | 4.86 |
| 13 | 4.15 | 0.0093 | 0.0317 | 0.0644 | 0.0010 | 4.87 |
| 14 | 4.56 | 0.0332 | 0.0973 | 0.1943 | 0.0057 | 1.55 |
| 15 | 4.76 | 0.0336 | 0.1048 | 0.2110 | 0.0002 | 1.52 |
| 16 | 5.11 | 0.0206 | 0.0637 | 0.1281 | 0.0000 | 2.50 |
| 17 | 5.19 | 0.0305 | 0.0903 | 0.1806 | 0.0000 | 1.76 |
| 18 | 5.23 | 0.0209 | 0.0636 | 0.1277 | 0.0004 | 2.49 |
| 19 | 5.24 | 0.0212 | 0.0636 | 0.1274 | 0.0024 | 2.41 |
| 20 | 5.86 | 0.0159 | 0.0454 | 0.0905 | 0.0000 | 3.50 |
| 21 | 5.88 | 0.0161 | 0.0460 | 0.0916 | 0.0002 | 3.45 |
| 22 | 6.28 | 0.0070 | 0.0202 | 0.0403 | 0.0000 | 7.87 |
| 23 | 6.30 | 0.0068 | 0.0197 | 0.0393 | 0.0000 | 8.07 |
| 24 | 6.34 | 0.0199 | 0.0552 | 0.1096 | 0.0000 | 2.88 |
| 25 | 6.91 | 0.0141 | 0.0387 | 0.0768 | 0.0000 | 4.11 |
| 26 | 6.93 | 0.0270 | 0.0713 | 0.1407 | 0.0001 | 2.23 |
| 27 | 6.94 | 0.0275 | 0.0723 | 0.1427 | 0.0002 | 2.19 |
| 28 | 6.95 | 0.0298 | 0.0783 | 0.1545 | 0.0002 | 2.03 |
| 29 | 6.96 | 0.0278 | 0.0733 | 0.1447 | 0.0001 | 2.17 |
| 30 | 7.34 | 0.0160 | 0.0413 | 0.0812 | 0.0000 | 3.85 |
| 31 | 7.36 | 0.0171 | 0.0439 | 0.0864 | 0.0000 | 3.62 |
| 32 | 7.59 | 0.0227 | 0.0584 | 0.1150 | 0.0010 | 2.68 |
| 33 | 8.27 | 0.0134 | 0.0331 | 0.0647 | 0.0000 | 4.81 |
| 34 | 8.28 | 0.0138 | 0.0340 | 0.0666 | 0.0000 | 4.68 |
| 35 | 8.92 | 0.0340 | 0.0816 | 0.1590 | 0.0000 | 1.95 |
| 36 | 9.39 | 0.0295 | 0.0695 | 0.1351 | 0.0000 | 2.29 |

Over the whole mesh at 300 K, with the branches numbered by frequency and the means weighted by heat capacity:

| Branch | Mean THz | Heat capacity (kJ/(m³ K)) | Mean speed (km/s) | Mean width (THz) | Particle conductivity (mW/(m K)) |
| --- | --- | --- | --- | --- | --- |
| 1 | 1.53 | 62.6 | 0.949 | 0.0579 | 122.5 |
| 2 | 1.72 | 62.5 | 0.867 | 0.0362 | 242.4 |
| 3 | 2.00 | 62.4 | 1.063 | 0.0509 | 212.9 |
| 4 | 2.38 | 62.2 | 1.246 | 0.0524 | 224.8 |
| 5 | 2.55 | 62.1 | 1.243 | 0.0519 | 172.4 |
| 6 | 2.78 | 62.0 | 0.967 | 0.0821 | 110.8 |
| 7 | 2.88 | 61.9 | 0.830 | 0.0746 | 79.8 |
| 8 | 3.38 | 61.5 | 0.916 | 0.0525 | 107.1 |
| 9 | 3.51 | 61.4 | 0.811 | 0.0600 | 77.3 |
| 10 | 3.66 | 61.2 | 0.918 | 0.0475 | 83.8 |
| 11 | 4.15 | 60.7 | 0.613 | 0.0546 | 39.3 |
| 12 | 4.33 | 60.5 | 0.413 | 0.0596 | 16.8 |
| 13 | 4.41 | 60.4 | 0.396 | 0.0533 | 13.0 |
| 14 | 4.60 | 60.2 | 0.354 | 0.0814 | 12.9 |
| 15 | 4.72 | 60.1 | 0.387 | 0.0928 | 9.5 |
| 16 | 4.93 | 59.8 | 0.675 | 0.0573 | 75.3 |
| 17 | 5.11 | 59.6 | 0.831 | 0.0567 | 69.3 |
| 18 | 5.33 | 59.3 | 0.625 | 0.0514 | 40.2 |
| 19 | 5.55 | 59.0 | 0.779 | 0.0484 | 59.4 |
| 20 | 5.78 | 58.7 | 0.606 | 0.0453 | 29.6 |
| 21 | 5.94 | 58.5 | 0.530 | 0.0414 | 40.7 |
| 22 | 6.07 | 58.3 | 0.394 | 0.0325 | 19.2 |
| 23 | 6.20 | 58.1 | 0.372 | 0.0384 | 17.2 |
| 24 | 6.36 | 57.8 | 0.511 | 0.0339 | 35.8 |
| 25 | 6.68 | 57.3 | 0.424 | 0.0399 | 20.3 |
| 26 | 6.82 | 57.1 | 0.334 | 0.0426 | 12.9 |
| 27 | 6.91 | 56.9 | 0.205 | 0.0509 | 4.0 |
| 28 | 6.99 | 56.8 | 0.263 | 0.0523 | 6.2 |
| 29 | 7.10 | 56.6 | 0.394 | 0.0575 | 11.8 |
| 30 | 7.24 | 56.4 | 0.294 | 0.0629 | 6.3 |
| 31 | 7.44 | 56.1 | 0.426 | 0.0567 | 13.7 |
| 32 | 7.69 | 55.6 | 0.332 | 0.0528 | 6.9 |
| 33 | 7.92 | 55.2 | 0.383 | 0.0400 | 17.8 |
| 34 | 8.04 | 55.0 | 0.272 | 0.0391 | 7.1 |
| 35 | 9.07 | 53.0 | 0.337 | 0.0753 | 4.9 |
| 36 | 9.27 | 52.6 | 0.301 | 0.0754 | 3.9 |

The heat capacity comes to 2.12 MJ/(m³ K), and the last column to 2.03 W/(m K). The mean mode moves at 0.60 km/s and has a width of 0.054 THz, against a mean spacing between branches of 9.38/36 = 0.26 THz. Weighted by the particle conductivity, the median speed is 1.69 km/s, the median lifetime 4.7 ps and the median mean free path 7.4 nm.

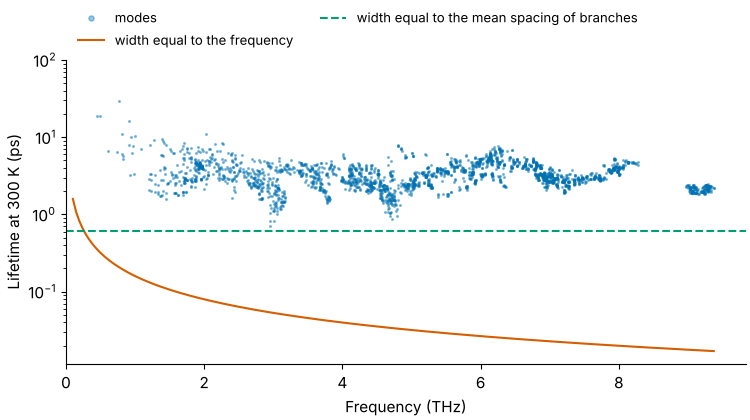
The lifetimes at 300 K of 2,500 modes of S11, picked at random from the mesh's distinct wave vectors. Modes below the dashed line overlap their neighbours, as do some above it where branches crowd. Below the solid line a mode would hardly oscillate, and none of those drawn lies there.

#### The conductivity

Conductivities are in W/(m K). x, y and z are the Cartesian axes in which the conventional cell's unit vectors are a = (1.000, 0.000, 0.000), b = (−0.500, 0.866, 0.000), c = (0.000, 0.000, 1.000).

| T (K) | xx | yy | zz | yz | xz | xy | Mean as particles | Mean between branches | Mean in total | Width ÷ frequency, capped at 100%, mean by heat capacity |
| --- | --- | --- | --- | --- | --- | --- | --- | --- | --- | --- |
| 50 | 13.137 | 12.386 | 9.864 | −0.050 | 0.266 | 0.041 | 11.779 | 0.017 | 11.796 | 0.2% |
| 100 | 6.934 | 6.684 | 3.892 | −0.009 | 0.081 | 0.040 | 5.770 | 0.067 | 5.837 | 0.5% |
| 150 | 4.906 | 4.758 | 2.467 | −0.005 | 0.047 | 0.028 | 3.943 | 0.101 | 4.044 | 0.7% |
| 200 | 3.820 | 3.714 | 1.839 | −0.004 | 0.034 | 0.021 | 3.001 | 0.124 | 3.124 | 0.9% |
| 300 | 2.679 | 2.610 | 1.256 | −0.003 | 0.022 | 0.014 | 2.028 | 0.154 | 2.182 | 1.3% |
| 400 | 2.092 | 2.041 | 0.981 | −0.003 | 0.016 | 0.010 | 1.530 | 0.175 | 1.705 | 1.7% |
| 500 | 1.737 | 1.697 | 0.822 | −0.003 | 0.013 | 0.007 | 1.227 | 0.191 | 1.419 | 2.1% |
| 600 | 1.500 | 1.467 | 0.720 | −0.002 | 0.011 | 0.006 | 1.025 | 0.204 | 1.229 | 2.5% |
| 750 | 1.264 | 1.237 | 0.622 | −0.002 | 0.008 | 0.005 | 0.821 | 0.220 | 1.041 | 3.2% |
| 900 | 1.108 | 1.085 | 0.560 | −0.002 | 0.007 | 0.004 | 0.685 | 0.233 | 0.918 | 3.8% |

At 300 K the principal values are 1.26, 2.61 and 2.68, and the terms between branches give 7% of the mean. From 300 to 600 K the mean goes as T to the power −0.83, where particles with a classical heat capacity would give −1. The value at 50 K hangs on few modes, and is the least sure.

With the heat capacity C, the mean conductivity gives the diffusivity κ/C, which sets how fast a change of temperature spreads, and the effusivity √(κC), which sets how much heat a surface takes up.

| T (K) | κ (W/(m K)) | C (MJ/(m³ K)) | Diffusivity (mm²/s) | Effusivity (W √s/(m² K)) |
| --- | --- | --- | --- | --- |
| 100 | 5.84 | 1.36 | 4.29 | 2820 |
| 300 | 2.18 | 2.12 | 1.03 | 2150 |
| 600 | 1.23 | 2.23 | 0.551 | 1660 |

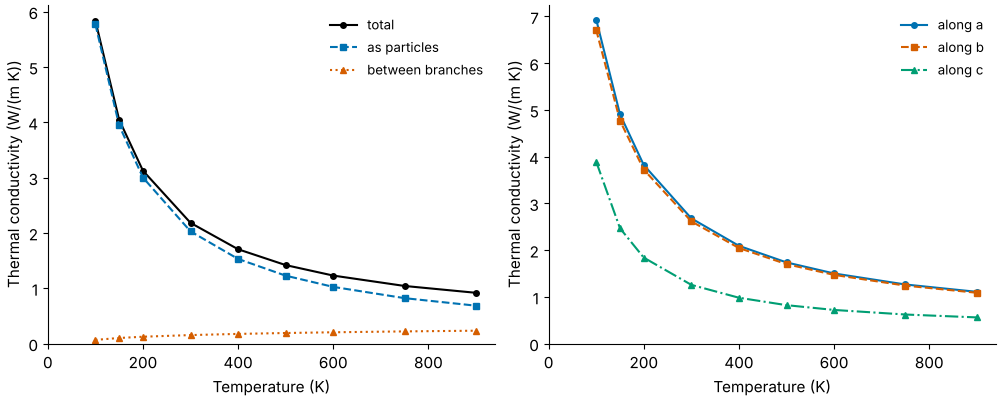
The lattice's thermal conductivity of S11, from the first run (on a mesh, with Lorentzian lines), as the mean over directions with its two parts (left), and in total along the conventional cell's axes (right).

#### Which phonons carry it

| Frequency (THz) | Particle conductivity at 300 K (mW/(m K)) |
| --- | --- |
| 0.00 to 0.47 | 32.7 |
| 0.47 to 0.94 | 197.0 |
| 0.94 to 1.41 | 248.5 |
| 1.41 to 1.88 | 210.1 |
| 1.88 to 2.35 | 242.2 |
| 2.35 to 2.82 | 243.2 |
| 2.82 to 3.29 | 133.7 |
| 3.29 to 3.76 | 93.1 |
| 3.76 to 4.22 | 64.2 |
| 4.22 to 4.69 | 47.0 |
| 4.69 to 5.16 | 120.3 |
| 5.16 to 5.63 | 137.1 |
| 5.63 to 6.10 | 86.3 |
| 6.10 to 6.57 | 60.6 |
| 6.57 to 7.04 | 40.5 |
| 7.04 to 7.51 | 27.4 |
| 7.51 to 7.98 | 22.7 |
| 7.98 to 8.45 | 12.5 |
| 8.45 to 8.92 | 0.0 |
| 8.92 to 9.39 | 8.8 |

| Mean free path up to (nm) | Share of the particle conductivity |
| --- | --- |
| 0.48 | 0.2% |
| 0.96 | 2.0% |
| 1.9 | 7.3% |
| 3.9 | 23.4% |
| 7.7 | 51.4% |
| 15 | 77.9% |
| 31 | 87.6% |
| 62 | 92.2% |
| 124 | 97.6% |

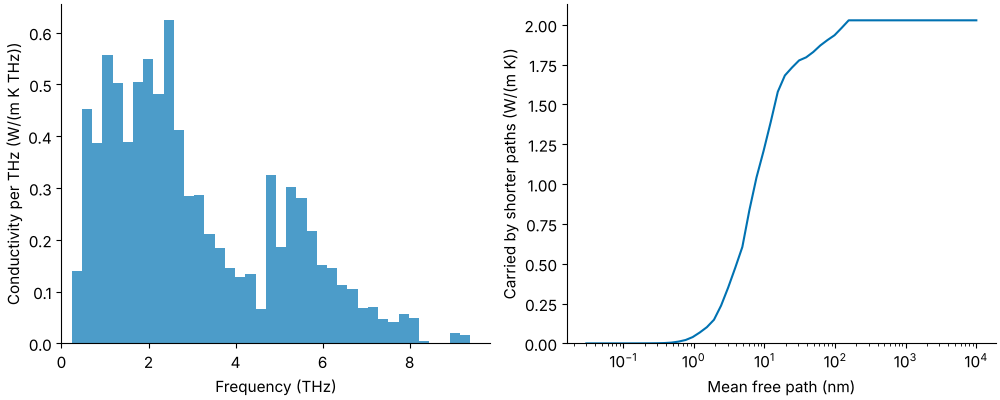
Which phonons of S11 carry the particle part of the conductivity at 300 K, by frequency (left) and accumulated over mean free path (right). Half of it comes from under 2.5 THz, and half from paths shorter than 7.4 nm.

Walls a distance L apart add a rate of about v/L to each mode. This is the mean conductivity with them, taking the terms between branches as unchanged, beside that of an isotopically pure crystal.

| T (K) | Large crystal | L = 10 nm | L = 30 nm | L = 100 nm | L = 1,000 nm | No isotopes |
| --- | --- | --- | --- | --- | --- | --- |
| 100 | 5.84 | 1.64 | 2.81 | 4.10 | 5.48 | 5.96 |
| 300 | 2.18 | 1.26 | 1.65 | 1.94 | 2.15 | 2.20 |
| 600 | 1.23 | 0.902 | 1.06 | 1.16 | 1.22 | 1.23 |

#### Convergence

At 300 K, as means over directions in W/(m K):

| Run | Wave vectors | Range of the constants (Å) | As particles | Between branches | Total |
| --- | --- | --- | --- | --- | --- |
| Main | 676 | 5.45 | 2.028 | 0.154 | 2.182 |
| Coarser mesh | 300 | 5.45 | 1.936 | 0.146 | 2.082 |
| Coarser mesh and shorter range | 300 | 4.50 | 2.172 | 0.141 | 2.312 |

The runs' differences give an error bar on the mean at 300 K. Where the finer mesh gives more, what a mesh misses is taken to go as its spacing.

| Source | Arithmetic | Change (W/(m K)) |
| --- | --- | --- |
| Mesh, carried on to an endless one | (2.182 − 2.082)/(∛(676/300) − 1) | 0.322 |
| Range of the constants | 2.312 − 2.082 | 0.230 |

The root of the sum of their squares is 0.396 W/(m K).

A finite mesh misses the longest sound waves, and relaxation times treat collisions that keep the crystal momentum as if they resisted the flow. Both tend to make the value too low, and leaving out four-phonon scattering and defects makes it too high.

### The polymorph's values

At 300 K the mean is 2.2 ± 0.4 W/(m K). That bar is the mean's alone, and covers the mesh and the range of the third-order constants, but those constants weren't tested against DFT for S11. It doesn't cover the harmonic supercell's size, four-phonon scattering, the shift of frequencies with temperature or defects, which may matter more.

At 300 K S11 conducts 2.68, 2.62 and 1.26 W/(m K) along its conventional axes a, b and c. Half of its particle part comes from mean free paths under 7.4 nm, and grains of 30 nm would bring the mean down to 1.65 W/(m K).

This is the lattice's part alone. If it is a metal, as in the DFT that relaxed it, the electrons carry heat too and scatter the phonons, and both are left out. As relaxed in the potential, S11 has only the symmetry P1 within the tolerance used, so tensors' entries that DFT's R-3m forbids, and small differences between its equal sites, shouldn't be trusted. This potential isn't exactly invariant under rotation, so that need not be a real distortion. The potential has no spins, so magnetic order, its heat capacity and its coupling to the lattice are left out. The values are for a perfect crystal, and assume that the phase survives at each temperature.



Further known sources of error: the mesh of k-points or wave vectors.

